# Simulated properties of Fr5Hg, polymorph S8

Fr5Hg is treated as an alloy, with no charges. A structure search gave the polymorphs and their orderings their names. PET-MAD and PET-OMat are open learned potentials, and are named wherever they're used. These logs supplement a report on the compound, whose other calculations supply the inputs that aren't derived here.

S8, an ordered state, as partly relaxed in r²SCAN+rVV10 with no U, in fractional coordinates:
P1; a 5.249, b 20.379, c 44.147, α 87.1, β 88.7, γ 84.1
Fr 0.485 0.539 0.001
Fr 0.736 0.787 0.004
Fr 0.139 0.669 0.903
Fr 0.389 0.918 0.905
Fr 0.782 0.800 0.802
Fr 0.505 0.553 0.801
Fr 0.415 0.935 0.704
Fr 0.172 0.687 0.701
Fr 0.517 0.563 0.603
Fr 0.809 0.815 0.601
Fr 0.192 0.692 0.503
Fr 0.467 0.946 0.502
Fr 0.864 0.826 0.407
Fr 0.551 0.569 0.414
Fr 0.734 0.044 0.296
Fr 0.347 0.829 0.298
Fr 0.776 0.748 0.205
Fr 0.507 0.514 0.194
Fr 0.318 0.900 0.107
Fr 0.100 0.662 0.098
Fr 0.972 0.029 0.004
Fr 0.253 0.289 0.002
Fr 0.603 0.169 0.904
Fr 0.872 0.421 0.901
Fr 0.241 0.302 0.805
Fr 0.015 0.050 0.806
Fr 0.884 0.432 0.703
Fr 0.663 0.184 0.705
Fr 0.050 0.060 0.602
Fr 0.299 0.312 0.604
Fr 0.723 0.195 0.505
Fr 0.914 0.445 0.506
Fr 0.361 0.330 0.406
Fr 0.144 0.088 0.401
Fr 0.507 0.469 0.301
Fr 0.107 0.260 0.295
Fr 0.119 0.280 0.187
Fr 0.752 0.047 0.183
Fr 0.823 0.407 0.098
Fr 0.921 0.655 0.323
Hg 0.960 0.575 0.250
Hg 0.838 0.904 0.243
Hg 0.424 0.644 0.260
Hg 0.307 0.968 0.241
Hg 0.201 0.118 0.238
Hg 0.584 0.345 0.240
Hg 0.660 0.194 0.238
Hg 0.052 0.427 0.241
Fr has 0 to 11 neighbours at 3.67–5.19 Å (uncounted ones from 4.16); Hg has 6 to 9 neighbours at 2.91–4.16 Å (uncounted ones from 2.99).

A calculation below may use another cell or other axes, or relax the structure again.

## Thermal conductivity of the lattice of polymorph S8

The potential here is PET-MAD (pet-mad-s v1.6.0), an open one that learned r²SCAN and covers these elements. It has no spin–orbit coupling, and no bar covers that. Fr is given a mass of 223.02, and the heat and damage of radioactive decay are left out.

Phonons carry heat in two ways. Each mode travels as a particle until it is scattered, which gives κ = Σ c·v·v·τ/V from its heat capacity c, group velocity v and lifetime τ. Where branches lie closer together than their widths, heat also passes between them like a wave. That second part, the coherence, comes from the terms of the Green–Kubo formula that join two different branches at one wave vector, each weighted by a Lorentzian of their difference in frequency with the sum of their widths. It is negligible in simple crystals, but its share grows with temperature, and it can dominate in large or soft cells. Both need the modes' widths, and so the cubic part of the energy.

### Polymorph S8

The structure (48 atoms in the primitive cell) is at rest in the potential, and its harmonic constants come from a supercell of 192 atoms.

#### How anharmonic it is

Six supercells were drawn at each temperature from the harmonic phonons' own distribution of displacements, with zero-point motion and without modes under 0.3 THz. The measure is the rms of the force that the harmonic constants miss, over the rms of the whole force. Perturbation theory is taken here to be rough where that passes 0.4.

| T (K) | All atoms | Hg | Fr |
| --- | --- | --- | --- |
| 100 | 0.492 | 0.316 | 0.529 |
| 300 | 0.873 | 0.614 | 1.058 |
| 600 | 0.909 | 0.721 | 1.158 |

#### Third-order force constants

Each atom of the primitive cell was moved by ±0.03 Å along each axis, together with each atom within 6.84 Å of it, in a supercell of 144 atoms. That took 29,880 supercells. From the force F on a third atom, Φ = −[F(+,+) − F(+,−) − F(−,+) + F(−,−)]/(4h²), where h is the step. The constants were kept for the 8,196 ordered sets of three atoms, the first in the primitive cell, that all lie within that range of one another. They should not depend on the order of the three, and averaging over the orders changed them by 1.55%. They should also sum to zero over any one atom, since moving the whole crystal costs nothing. The cut-off breaks that rule slightly, and restoring it changed them by 14.09%.

#### Widths

A mode decays into two others, or merges with one, at a rate given by the golden rule, and its width is that rate over 2π. The sum runs over a mesh of 126 wave vectors, of which 64 are distinct, with tetrahedra for the conservation of energy. Natural isotopes add a width that doesn't depend on temperature. Widths here are full widths in THz, and a lifetime is τ = 1/(2π × width). These are the optical modes at Γ. The rule fails for a mode that is wider than its frequency, and overstates the isotopes' width in a flat branch.

| Mode | THz | Width at 100 K | 300 K | 600 K | From isotopes | Lifetime at 300 K (ps) |
| --- | --- | --- | --- | --- | --- | --- |
| 4 | 0.11 | 0.0271 | 0.0818 | overdamped | 0.0000 | 1.95 |
| 5 | 0.15 | 0.0457 | 0.1381 | overdamped | 0.0000 | 1.15 |
| 6 | 0.23 | 0.1792 | overdamped | overdamped | 0.0000 | overdamped |
| 7 | 0.24 | 0.1933 | overdamped | overdamped | 0.0000 | overdamped |
| 8 | 0.28 | 0.0799 | 0.2418 | overdamped | 0.0000 | 0.658 |
| 9 | 0.28 | 0.2460 | overdamped | overdamped | 0.0000 | overdamped |
| 10 | 0.30 | 0.0559 | 0.1691 | overdamped | 0.0000 | 0.941 |
| 11 | 0.31 | 0.1222 | overdamped | overdamped | 0.0000 | overdamped |
| 12 | 0.31 | 0.1555 | overdamped | overdamped | 0.0000 | overdamped |
| 13 | 0.32 | 0.1822 | overdamped | overdamped | 0.0000 | overdamped |
| 14 | 0.34 | overdamped | overdamped | overdamped | 0.0000 | overdamped |
| 15 | 0.36 | 0.0939 | 0.2838 | overdamped | 0.0000 | 0.561 |
| 16 | 0.37 | 0.2610 | overdamped | overdamped | 0.0000 | overdamped |
| 17 | 0.38 | 0.1251 | 0.3774 | overdamped | 0.0000 | 0.422 |
| 18 | 0.40 | 0.3566 | overdamped | overdamped | 0.0000 | overdamped |
| 19 | 0.41 | 0.1603 | overdamped | overdamped | 0.0000 | overdamped |
| 20 | 0.42 | overdamped | overdamped | overdamped | 0.0000 | overdamped |
| 21 | 0.43 | 0.2379 | overdamped | overdamped | 0.0000 | overdamped |
| 22 | 0.45 | 0.2402 | overdamped | overdamped | 0.0000 | overdamped |
| 23 | 0.47 | 0.2365 | overdamped | overdamped | 0.0000 | overdamped |
| 24 | 0.48 | 0.2121 | overdamped | overdamped | 0.0000 | overdamped |
| 25 | 0.49 | 0.1792 | overdamped | overdamped | 0.0000 | overdamped |
| 26 | 0.50 | 0.1192 | 0.3605 | overdamped | 0.0000 | 0.441 |
| 27 | 0.52 | 0.3181 | overdamped | overdamped | 0.0000 | overdamped |
| 28 | 0.53 | 0.2308 | overdamped | overdamped | 0.0000 | overdamped |
| 29 | 0.54 | 0.3054 | overdamped | overdamped | 0.0000 | overdamped |
| 30 | 0.57 | 0.4426 | overdamped | overdamped | 0.0000 | overdamped |
| 31 | 0.58 | 0.2382 | overdamped | overdamped | 0.0000 | overdamped |
| 32 | 0.59 | 0.2411 | overdamped | overdamped | 0.0000 | overdamped |
| 33 | 0.61 | 0.2521 | overdamped | overdamped | 0.0000 | overdamped |
| 34 | 0.63 | 0.2716 | overdamped | overdamped | 0.0000 | overdamped |
| 35 | 0.64 | 0.3446 | overdamped | overdamped | 0.0000 | overdamped |
| 36 | 0.66 | 0.2206 | overdamped | overdamped | 0.0000 | overdamped |
| 37 | 0.69 | 0.2924 | overdamped | overdamped | 0.0000 | overdamped |
| 38 | 0.70 | 0.2105 | 0.6367 | overdamped | 0.0000 | 0.250 |
| 39 | 0.71 | 0.1733 | 0.5233 | overdamped | 0.0000 | 0.304 |
| 40 | 0.72 | 0.4087 | overdamped | overdamped | 0.0000 | overdamped |
| 41 | 0.74 | 0.2236 | 0.6752 | overdamped | 0.0000 | 0.236 |
| 42 | 0.76 | 0.2622 | overdamped | overdamped | 0.0000 | overdamped |
| 43 | 0.78 | 0.3372 | overdamped | overdamped | 0.0000 | overdamped |
| 44 | 0.81 | 0.1959 | 0.5921 | overdamped | 0.0000 | 0.269 |
| 45 | 0.82 | 0.2054 | 0.6195 | overdamped | 0.0000 | 0.257 |
| 46 | 0.83 | 0.1985 | 0.5979 | overdamped | 0.0000 | 0.266 |
| 47 | 0.84 | 0.2727 | 0.8219 | overdamped | 0.0000 | 0.194 |
| 48 | 0.85 | 0.2537 | 0.7645 | overdamped | 0.0000 | 0.208 |
| 49 | 0.86 | 0.2214 | 0.6668 | overdamped | 0.0000 | 0.239 |
| 50 | 0.88 | 0.2508 | 0.7558 | overdamped | 0.0000 | 0.211 |
| 51 | 0.88 | 0.3400 | overdamped | overdamped | 0.0000 | overdamped |
| 52 | 0.89 | 0.2144 | 0.6453 | overdamped | 0.0000 | 0.247 |
| 53 | 0.91 | 0.2769 | 0.8322 | overdamped | 0.0000 | 0.191 |
| 54 | 0.92 | 0.2473 | 0.7448 | overdamped | 0.0000 | 0.214 |
| 55 | 0.96 | 0.1799 | 0.5433 | overdamped | 0.0000 | 0.293 |
| 56 | 0.97 | 0.1928 | 0.5825 | overdamped | 0.0000 | 0.273 |
| 57 | 0.98 | 0.3904 | overdamped | overdamped | 0.0000 | overdamped |
| 58 | 1.00 | 0.2347 | 0.7057 | overdamped | 0.0000 | 0.226 |
| 59 | 1.00 | 0.1154 | 0.3488 | 0.6981 | 0.0000 | 0.456 |
| 60 | 1.01 | 0.1452 | 0.4384 | 0.8774 | 0.0000 | 0.363 |
| 61 | 1.04 | 0.1968 | 0.5925 | overdamped | 0.0000 | 0.269 |
| 62 | 1.05 | 0.1644 | 0.4948 | 0.9898 | 0.0000 | 0.322 |
| 63 | 1.06 | 0.1664 | 0.5017 | 1.0038 | 0.0001 | 0.317 |
| 64 | 1.08 | 0.2079 | 0.6250 | overdamped | 0.0000 | 0.255 |
| 65 | 1.09 | 0.2076 | 0.6232 | overdamped | 0.0001 | 0.255 |
| 66 | 1.10 | 0.4308 | overdamped | overdamped | 0.0000 | overdamped |
| 67 | 1.11 | 0.3393 | 1.0189 | overdamped | 0.0000 | 0.156 |
| 68 | 1.12 | 0.1234 | 0.3714 | 0.7430 | 0.0000 | 0.428 |
| 69 | 1.13 | 0.1585 | 0.4771 | 0.9544 | 0.0000 | 0.334 |
| 70 | 1.14 | 0.1295 | 0.3901 | 0.7806 | 0.0001 | 0.408 |
| 71 | 1.16 | 0.1167 | 0.3509 | 0.7019 | 0.0001 | 0.453 |
| 72 | 1.16 | 0.1497 | 0.4497 | 0.8996 | 0.0001 | 0.354 |
| 73 | 1.18 | 0.1604 | 0.4824 | 0.9651 | 0.0000 | 0.330 |
| 74 | 1.18 | 0.1078 | 0.3247 | 0.6497 | 0.0000 | 0.490 |
| 75 | 1.20 | 0.2033 | 0.6102 | overdamped | 0.0001 | 0.261 |
| 76 | 1.21 | 0.1405 | 0.4221 | 0.8444 | 0.0001 | 0.377 |
| 77 | 1.21 | 0.1540 | 0.4623 | 0.9247 | 0.0001 | 0.344 |
| 78 | 1.23 | 0.1494 | 0.4482 | 0.8965 | 0.0001 | 0.355 |
| 79 | 1.23 | 0.2276 | 0.6826 | overdamped | 0.0001 | 0.233 |
| 80 | 1.25 | 0.1654 | 0.4966 | 0.9932 | 0.0001 | 0.320 |
| 81 | 1.26 | 0.1063 | 0.3191 | 0.6383 | 0.0001 | 0.498 |
| 82 | 1.27 | 0.1601 | 0.4814 | 0.9630 | 0.0001 | 0.331 |
| 83 | 1.29 | 0.1587 | 0.4775 | 0.9552 | 0.0001 | 0.333 |
| 84 | 1.30 | 0.1416 | 0.4247 | 0.8495 | 0.0001 | 0.375 |
| 85 | 1.32 | 0.2103 | 0.6305 | 1.2609 | 0.0000 | 0.252 |
| 86 | 1.34 | 0.1972 | 0.5912 | 1.1824 | 0.0000 | 0.269 |
| 87 | 1.36 | 0.3339 | 1.0035 | overdamped | 0.0000 | 0.159 |
| 88 | 1.36 | 0.3277 | 0.9803 | overdamped | 0.0000 | 0.162 |
| 89 | 1.38 | 0.3079 | 0.9241 | overdamped | 0.0000 | 0.172 |
| 90 | 1.39 | 0.3591 | 1.0749 | overdamped | 0.0001 | 0.148 |
| 91 | 1.41 | 0.3185 | 0.9584 | overdamped | 0.0000 | 0.166 |
| 92 | 1.42 | 0.3324 | 0.9996 | overdamped | 0.0000 | 0.159 |
| 93 | 1.43 | 0.2927 | 0.8814 | overdamped | 0.0000 | 0.181 |
| 94 | 1.43 | 0.2553 | 0.7670 | overdamped | 0.0000 | 0.208 |
| 95 | 1.43 | 0.2365 | 0.7116 | 1.4236 | 0.0000 | 0.224 |
| 96 | 1.44 | 0.2226 | 0.6663 | 1.3323 | 0.0001 | 0.239 |
| 97 | 1.45 | 0.2321 | 0.6972 | 1.3947 | 0.0000 | 0.228 |
| 98 | 1.45 | 0.2146 | 0.6444 | 1.2889 | 0.0001 | 0.247 |
| 99 | 1.46 | 0.2211 | 0.6643 | 1.3288 | 0.0000 | 0.240 |
| 100 | 1.47 | 0.1946 | 0.5844 | 1.1689 | 0.0000 | 0.272 |
| 101 | 1.47 | 0.2063 | 0.6195 | 1.2391 | 0.0000 | 0.257 |
| 102 | 1.49 | 0.2818 | 0.8446 | overdamped | 0.0000 | 0.188 |
| 103 | 1.49 | 0.2586 | 0.7755 | overdamped | 0.0000 | 0.205 |
| 104 | 1.51 | 0.2372 | 0.7105 | 1.4208 | 0.0000 | 0.224 |
| 105 | 1.52 | 0.1830 | 0.5483 | 1.0965 | 0.0000 | 0.290 |
| 106 | 1.54 | 0.2457 | 0.7368 | 1.4737 | 0.0000 | 0.216 |
| 107 | 1.54 | 0.1989 | 0.5953 | 1.1903 | 0.0000 | 0.267 |
| 108 | 1.54 | 0.1528 | 0.4559 | 0.9114 | 0.0001 | 0.349 |
| 109 | 1.57 | 0.1862 | 0.5575 | 1.1148 | 0.0000 | 0.285 |
| 110 | 1.58 | 0.2107 | 0.6302 | 1.2600 | 0.0000 | 0.253 |
| 111 | 1.59 | 0.2367 | 0.7071 | 1.4136 | 0.0000 | 0.225 |
| 112 | 1.61 | 0.1664 | 0.4969 | 0.9933 | 0.0000 | 0.320 |
| 113 | 1.62 | 0.2135 | 0.6370 | 1.2733 | 0.0000 | 0.250 |
| 114 | 1.63 | 0.1836 | 0.5479 | 1.0952 | 0.0000 | 0.291 |
| 115 | 1.63 | 0.1592 | 0.4740 | 0.9473 | 0.0000 | 0.336 |
| 116 | 1.67 | 0.2863 | 0.8519 | overdamped | 0.0000 | 0.187 |
| 117 | 1.69 | 0.1751 | 0.5220 | 1.0435 | 0.0001 | 0.305 |
| 118 | 1.71 | 0.0768 | 0.2284 | 0.4565 | 0.0004 | 0.695 |
| 119 | 1.72 | 0.1830 | 0.5449 | 1.0890 | 0.0000 | 0.292 |
| 120 | 1.74 | 0.2292 | 0.6814 | 1.3617 | 0.0000 | 0.234 |
| 121 | 1.76 | 0.1419 | 0.4224 | 0.8441 | 0.0003 | 0.377 |
| 122 | 1.77 | 0.1085 | 0.3224 | 0.6442 | 0.0005 | 0.493 |
| 123 | 1.78 | 0.1658 | 0.4927 | 0.9845 | 0.0001 | 0.323 |
| 124 | 1.80 | 0.1029 | 0.3056 | 0.6107 | 0.0005 | 0.520 |
| 125 | 1.83 | 0.1307 | 0.3883 | 0.7759 | 0.0001 | 0.410 |
| 126 | 1.84 | 0.1498 | 0.4447 | 0.8885 | 0.0001 | 0.358 |
| 127 | 1.86 | 0.2889 | 0.8580 | 1.7144 | 0.0001 | 0.185 |
| 128 | 1.88 | 0.1337 | 0.3968 | 0.7929 | 0.0002 | 0.401 |
| 129 | 1.89 | 0.1609 | 0.4766 | 0.9521 | 0.0008 | 0.333 |
| 130 | 1.93 | 0.0974 | 0.2883 | 0.5758 | 0.0008 | 0.551 |
| 131 | 1.95 | 0.1284 | 0.3808 | 0.7608 | 0.0001 | 0.418 |
| 132 | 1.97 | 0.1164 | 0.3453 | 0.6898 | 0.0000 | 0.461 |
| 133 | 1.98 | 0.0903 | 0.2672 | 0.5337 | 0.0005 | 0.595 |
| 134 | 2.04 | 0.1535 | 0.4548 | 0.9084 | 0.0000 | 0.350 |
| 135 | 2.06 | 0.0638 | 0.1887 | 0.3770 | 0.0000 | 0.843 |
| 136 | 2.09 | 0.3009 | 0.8905 | 1.7787 | 0.0000 | 0.179 |
| 137 | 2.19 | 0.3131 | 0.9306 | 1.8596 | 0.0000 | 0.171 |
| 138 | 2.20 | 0.3453 | 1.0283 | 2.0552 | 0.0000 | 0.155 |
| 139 | 2.22 | 0.3393 | 1.0032 | 2.0037 | 0.0000 | 0.159 |
| 140 | 2.23 | 0.2210 | 0.6542 | 1.3068 | 0.0000 | 0.243 |
| 141 | 2.34 | 0.3277 | 0.9657 | 1.9280 | 0.0000 | 0.165 |
| 142 | 2.34 | 0.1767 | 0.5248 | 1.0485 | 0.0000 | 0.303 |
| 143 | 2.35 | 0.1741 | 0.5145 | 1.0274 | 0.0000 | 0.309 |
| 144 | 2.64 | 0.0763 | 0.2242 | 0.4476 | 0.0000 | 0.710 |

Over the whole mesh at 300 K, with the branches numbered by frequency and the means weighted by heat capacity:

| Branch | Mean THz | Heat capacity (kJ/(m³ K)) | Mean speed (km/s) | Mean width (THz) | Particle conductivity (mW/(m K)) |
| --- | --- | --- | --- | --- | --- |
| 1 | 0.29 | 1.6 | 2.243 | overdamped | 3.7 |
| 2 | 0.30 | 1.7 | 1.626 | overdamped | 2.1 |
| 3 | 0.29 | 2.1 | 1.925 | overdamped | 1.8 |
| 4 | 0.31 | 2.3 | 1.694 | overdamped | 2.1 |
| 5 | 0.32 | 2.6 | 1.548 | overdamped | 1.2 |
| 6 | 0.34 | 2.7 | 1.213 | overdamped | 0.8 |
| 7 | 0.37 | 2.7 | 0.892 | overdamped | 0.3 |
| 8 | 0.40 | 2.7 | 0.560 | overdamped | 0.2 |
| 9 | 0.41 | 2.7 | 0.688 | overdamped | 0.3 |
| 10 | 0.43 | 2.7 | 0.699 | overdamped | 0.3 |
| 11 | 0.44 | 2.7 | 0.581 | overdamped | 0.2 |
| 12 | 0.45 | 2.7 | 0.583 | overdamped | 0.1 |
| 13 | 0.47 | 2.7 | 0.625 | overdamped | 0.2 |
| 14 | 0.48 | 2.7 | 0.641 | overdamped | 0.2 |
| 15 | 0.49 | 2.7 | 0.554 | overdamped | 0.1 |
| 16 | 0.51 | 2.7 | 0.519 | overdamped | 0.1 |
| 17 | 0.52 | 2.7 | 0.584 | overdamped | 0.2 |
| 18 | 0.53 | 2.7 | 0.474 | overdamped | 0.1 |
| 19 | 0.54 | 2.7 | 0.636 | overdamped | 0.2 |
| 20 | 0.55 | 2.7 | 0.517 | overdamped | 0.1 |
| 21 | 0.57 | 2.7 | 0.537 | overdamped | 0.1 |
| 22 | 0.58 | 2.7 | 0.499 | overdamped | 0.1 |
| 23 | 0.59 | 2.7 | 0.527 | overdamped | 0.1 |
| 24 | 0.60 | 2.7 | 0.588 | overdamped | 0.1 |
| 25 | 0.61 | 2.7 | 0.648 | overdamped | 0.2 |
| 26 | 0.63 | 2.7 | 0.551 | overdamped | 0.1 |
| 27 | 0.64 | 2.7 | 0.547 | overdamped | 0.1 |
| 28 | 0.65 | 2.7 | 0.524 | overdamped | 0.1 |
| 29 | 0.66 | 2.7 | 0.528 | overdamped | 0.1 |
| 30 | 0.68 | 2.7 | 0.517 | overdamped | 0.1 |
| 31 | 0.69 | 2.7 | 0.524 | overdamped | 0.1 |
| 32 | 0.70 | 2.7 | 0.470 | overdamped | 0.1 |
| 33 | 0.71 | 2.7 | 0.446 | overdamped | 0.1 |
| 34 | 0.73 | 2.7 | 0.423 | overdamped | 0.1 |
| 35 | 0.74 | 2.7 | 0.397 | overdamped | 0.1 |
| 36 | 0.75 | 2.7 | 0.353 | overdamped | 0.0 |
| 37 | 0.77 | 2.7 | 0.362 | 0.7457 | 0.1 |
| 38 | 0.78 | 2.7 | 0.280 | 0.7361 | 0.0 |
| 39 | 0.79 | 2.7 | 0.290 | overdamped | 0.0 |
| 40 | 0.80 | 2.7 | 0.257 | overdamped | 0.0 |
| 41 | 0.82 | 2.7 | 0.253 | 0.7926 | 0.0 |
| 42 | 0.83 | 2.7 | 0.265 | overdamped | 0.0 |
| 43 | 0.84 | 2.7 | 0.261 | 0.8287 | 0.0 |
| 44 | 0.86 | 2.7 | 0.238 | 0.7633 | 0.0 |
| 45 | 0.87 | 2.7 | 0.246 | 0.7933 | 0.0 |
| 46 | 0.88 | 2.7 | 0.251 | 0.7925 | 0.0 |
| 47 | 0.89 | 2.7 | 0.297 | 0.7549 | 0.0 |
| 48 | 0.91 | 2.7 | 0.278 | 0.6878 | 0.0 |
| 49 | 0.92 | 2.7 | 0.302 | 0.7084 | 0.1 |
| 50 | 0.93 | 2.7 | 0.283 | 0.7092 | 0.0 |
| 51 | 0.94 | 2.7 | 0.293 | 0.7193 | 0.1 |
| 52 | 0.95 | 2.7 | 0.294 | 0.6515 | 0.0 |
| 53 | 0.96 | 2.7 | 0.354 | 0.7059 | 0.1 |
| 54 | 0.97 | 2.7 | 0.291 | 0.7076 | 0.0 |
| 55 | 0.98 | 2.7 | 0.373 | 0.6344 | 0.1 |
| 56 | 0.99 | 2.7 | 0.389 | 0.6546 | 0.1 |
| 57 | 1.01 | 2.7 | 0.408 | 0.7021 | 0.1 |
| 58 | 1.02 | 2.7 | 0.400 | 0.7079 | 0.1 |
| 59 | 1.03 | 2.7 | 0.422 | 0.6999 | 0.1 |
| 60 | 1.04 | 2.7 | 0.397 | 0.7018 | 0.1 |
| 61 | 1.05 | 2.7 | 0.398 | 0.7091 | 0.1 |
| 62 | 1.06 | 2.7 | 0.401 | 0.7078 | 0.1 |
| 63 | 1.07 | 2.7 | 0.425 | 0.6669 | 0.1 |
| 64 | 1.08 | 2.7 | 0.364 | 0.6734 | 0.1 |
| 65 | 1.09 | 2.7 | 0.330 | 0.6511 | 0.0 |
| 66 | 1.10 | 2.7 | 0.305 | 0.6951 | 0.0 |
| 67 | 1.11 | 2.7 | 0.356 | 0.7034 | 0.0 |
| 68 | 1.12 | 2.7 | 0.349 | 0.6906 | 0.0 |
| 69 | 1.14 | 2.7 | 0.419 | 0.6951 | 0.1 |
| 70 | 1.14 | 2.7 | 0.460 | 0.6459 | 0.1 |
| 71 | 1.15 | 2.7 | 0.411 | 0.6560 | 0.1 |
| 72 | 1.17 | 2.7 | 0.487 | 0.6447 | 0.1 |
| 73 | 1.18 | 2.7 | 0.408 | 0.6183 | 0.1 |
| 74 | 1.19 | 2.7 | 0.490 | 0.5792 | 0.1 |
| 75 | 1.20 | 2.7 | 0.409 | 0.6077 | 0.1 |
| 76 | 1.21 | 2.7 | 0.443 | 0.5440 | 0.1 |
| 77 | 1.22 | 2.7 | 0.455 | 0.5453 | 0.1 |
| 78 | 1.23 | 2.7 | 0.502 | 0.5661 | 0.1 |
| 79 | 1.24 | 2.7 | 0.477 | 0.5782 | 0.1 |
| 80 | 1.25 | 2.7 | 0.363 | 0.5310 | 0.1 |
| 81 | 1.27 | 2.7 | 0.468 | 0.5273 | 0.1 |
| 82 | 1.28 | 2.7 | 0.437 | 0.5413 | 0.1 |
| 83 | 1.29 | 2.7 | 0.391 | 0.5716 | 0.1 |
| 84 | 1.30 | 2.7 | 0.460 | 0.5582 | 0.1 |
| 85 | 1.31 | 2.7 | 0.593 | 0.5781 | 0.1 |
| 86 | 1.32 | 2.7 | 0.515 | 0.5967 | 0.1 |
| 87 | 1.33 | 2.7 | 0.503 | 0.5822 | 0.1 |
| 88 | 1.35 | 2.7 | 0.584 | 0.5995 | 0.2 |
| 89 | 1.36 | 2.7 | 0.432 | 0.5740 | 0.1 |
| 90 | 1.37 | 2.7 | 0.473 | 0.5786 | 0.1 |
| 91 | 1.39 | 2.7 | 0.370 | 0.5738 | 0.1 |
| 92 | 1.40 | 2.7 | 0.429 | 0.5955 | 0.1 |
| 93 | 1.41 | 2.7 | 0.425 | 0.6412 | 0.1 |
| 94 | 1.43 | 2.7 | 0.479 | 0.6712 | 0.1 |
| 95 | 1.44 | 2.7 | 0.500 | 0.6901 | 0.1 |
| 96 | 1.46 | 2.7 | 0.375 | 0.6155 | 0.1 |
| 97 | 1.47 | 2.7 | 0.357 | 0.5741 | 0.1 |
| 98 | 1.48 | 2.7 | 0.354 | 0.5995 | 0.1 |
| 99 | 1.50 | 2.7 | 0.246 | 0.6426 | 0.0 |
| 100 | 1.51 | 2.7 | 0.189 | 0.5913 | 0.0 |
| 101 | 1.53 | 2.7 | 0.329 | 0.6385 | 0.1 |
| 102 | 1.54 | 2.7 | 0.210 | 0.6206 | 0.0 |
| 103 | 1.55 | 2.7 | 0.309 | 0.6092 | 0.0 |
| 104 | 1.57 | 2.7 | 0.286 | 0.6730 | 0.0 |
| 105 | 1.59 | 2.7 | 0.302 | 0.6469 | 0.0 |
| 106 | 1.60 | 2.7 | 0.256 | 0.6012 | 0.0 |
| 107 | 1.62 | 2.7 | 0.276 | 0.6004 | 0.0 |
| 108 | 1.63 | 2.7 | 0.266 | 0.6393 | 0.0 |
| 109 | 1.64 | 2.7 | 0.277 | 0.6643 | 0.0 |
| 110 | 1.65 | 2.7 | 0.221 | 0.6591 | 0.0 |
| 111 | 1.67 | 2.7 | 0.325 | 0.6386 | 0.0 |
| 112 | 1.68 | 2.7 | 0.425 | 0.6457 | 0.1 |
| 113 | 1.70 | 2.7 | 0.437 | 0.6324 | 0.1 |
| 114 | 1.72 | 2.7 | 0.405 | 0.6084 | 0.1 |
| 115 | 1.73 | 2.7 | 0.392 | 0.5741 | 0.1 |
| 116 | 1.75 | 2.7 | 0.506 | 0.5988 | 0.1 |
| 117 | 1.76 | 2.7 | 0.526 | 0.6423 | 0.1 |
| 118 | 1.78 | 2.7 | 0.591 | 0.6067 | 0.1 |
| 119 | 1.79 | 2.7 | 0.497 | 0.5339 | 0.1 |
| 120 | 1.80 | 2.7 | 0.519 | 0.6180 | 0.1 |
| 121 | 1.82 | 2.7 | 0.432 | 0.5778 | 0.1 |
| 122 | 1.84 | 2.7 | 0.685 | 0.6322 | 0.2 |
| 123 | 1.85 | 2.7 | 0.490 | 0.5641 | 0.1 |
| 124 | 1.87 | 2.7 | 0.549 | 0.6006 | 0.1 |
| 125 | 1.88 | 2.7 | 0.510 | 0.5784 | 0.1 |
| 126 | 1.90 | 2.7 | 0.603 | 0.5917 | 0.1 |
| 127 | 1.91 | 2.7 | 0.456 | 0.5607 | 0.1 |
| 128 | 1.93 | 2.7 | 0.515 | 0.5156 | 0.1 |
| 129 | 1.95 | 2.7 | 0.416 | 0.4910 | 0.1 |
| 130 | 1.97 | 2.7 | 0.413 | 0.4533 | 0.1 |
| 131 | 1.99 | 2.7 | 0.315 | 0.5144 | 0.0 |
| 132 | 2.01 | 2.7 | 0.252 | 0.4671 | 0.0 |
| 133 | 2.03 | 2.7 | 0.303 | 0.5819 | 0.1 |
| 134 | 2.05 | 2.7 | 0.197 | 0.5275 | 0.0 |
| 135 | 2.07 | 2.7 | 0.238 | 0.4991 | 0.0 |
| 136 | 2.09 | 2.7 | 0.426 | 0.6767 | 0.1 |
| 137 | 2.11 | 2.7 | 0.416 | 0.6802 | 0.1 |
| 138 | 2.13 | 2.7 | 0.409 | 0.6932 | 0.1 |
| 139 | 2.15 | 2.7 | 0.469 | 0.7341 | 0.2 |
| 140 | 2.18 | 2.7 | 0.585 | 0.5691 | 0.4 |
| 141 | 2.24 | 2.6 | 0.557 | 0.3987 | 0.2 |
| 142 | 2.27 | 2.6 | 0.399 | 0.5300 | 0.1 |
| 143 | 2.30 | 2.6 | 0.479 | 0.5135 | 0.3 |
| 144 | 2.51 | 2.6 | 0.783 | 0.2218 | 0.5 |

The heat capacity comes to 0.381 MJ/(m³ K), and the last column to 0.0246 W/(m K). The mean mode moves at 0.47 km/s. Weighted by the particle conductivity, the median speed is 2.07 km/s, the median lifetime 0.32 ps and the median mean free path 0.83 nm.

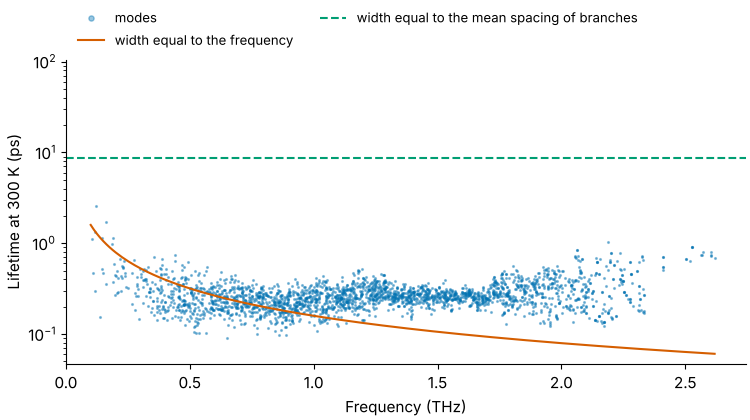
The lifetimes at 300 K of 2,500 modes of S8, picked at random from the mesh's distinct wave vectors. Modes below the dashed line overlap their neighbours, as do some above it where branches crowd. Below the solid line a mode would hardly oscillate, and 473 of those drawn lie there.

#### The conductivity

Conductivities are in W/(m K). x, y and z are the Cartesian axes in which the conventional cell's unit vectors are a = (1.000, −0.007, 0.003), b = (0.092, 0.996, 0.000), c = (0.024, 0.050, 0.998).

| T (K) | xx | yy | zz | yz | xz | xy | Mean as particles | Mean between branches | Mean in total | Width ÷ frequency, capped at 100%, mean by heat capacity |
| --- | --- | --- | --- | --- | --- | --- | --- | --- | --- | --- |
| 50 | 0.324 | 0.603 | 0.129 | −0.009 | −0.006 | −0.292 | 0.140 | 0.212 | 0.352 | 12.2% |
| 100 | 0.225 | 0.389 | 0.122 | −0.010 | −0.011 | −0.166 | 0.073 | 0.173 | 0.246 | 23.6% |
| 150 | 0.175 | 0.292 | 0.107 | −0.009 | −0.011 | −0.115 | 0.049 | 0.142 | 0.191 | 34.5% |
| 200 | 0.143 | 0.236 | 0.094 | −0.008 | −0.010 | −0.088 | 0.037 | 0.121 | 0.158 | 44.2% |
| 300 | 0.106 | 0.171 | 0.074 | −0.006 | −0.008 | −0.060 | 0.025 | 0.093 | 0.117 | 59.8% |
| 400 | 0.084 | 0.135 | 0.061 | −0.005 | −0.007 | −0.046 | 0.018 | 0.075 | 0.094 | 70.8% |
| 500 | 0.070 | 0.112 | 0.052 | −0.004 | −0.006 | −0.037 | 0.015 | 0.063 | 0.078 | 79.0% |
| 600 | 0.060 | 0.096 | 0.045 | −0.004 | −0.005 | −0.031 | 0.012 | 0.055 | 0.067 | 85.3% |
| 750 | 0.049 | 0.079 | 0.037 | −0.003 | −0.004 | −0.025 | 0.010 | 0.045 | 0.055 | 91.7% |
| 900 | 0.042 | 0.067 | 0.032 | −0.002 | −0.003 | −0.021 | 0.008 | 0.039 | 0.047 | 94.9% |

At 300 K the principal values are 0.0618, 0.0825 and 0.207, and the terms between branches give 79% of the mean. From 300 to 600 K the mean goes as T to the power −0.81, where particles with a classical heat capacity would give −1. The value at 50 K hangs on few modes, and is the least sure.

With the heat capacity C, the mean conductivity gives the diffusivity κ/C, which sets how fast a change of temperature spreads, and the effusivity √(κC), which sets how much heat a surface takes up.

| T (K) | κ (W/(m K)) | C (MJ/(m³ K)) | Diffusivity (mm²/s) | Effusivity (W √s/(m² K)) |
| --- | --- | --- | --- | --- |
| 100 | 0.246 | 0.370 | 0.664 | 300 |
| 300 | 0.117 | 0.381 | 0.308 | 210 |
| 600 | 0.0669 | 0.382 | 0.175 | 160 |

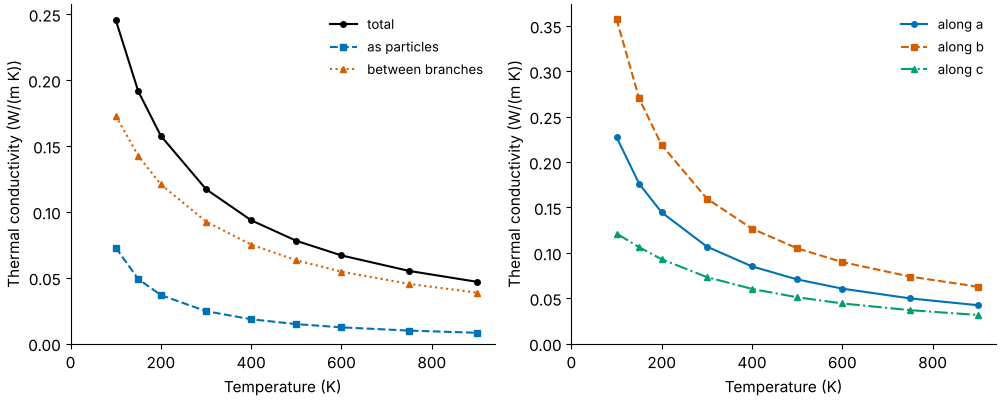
The lattice's thermal conductivity of S8, from the first run (on a mesh, with Lorentzian lines), as the mean over directions with its two parts (left), and in total along the conventional cell's axes (right).

#### Which phonons carry it

| Frequency (THz) | Particle conductivity at 300 K (mW/(m K)) |
| --- | --- |
| 0.00 to 0.13 | 0.4 |
| 0.13 to 0.26 | 7.3 |
| 0.26 to 0.40 | 3.9 |
| 0.40 to 0.53 | 1.9 |
| 0.53 to 0.66 | 1.5 |
| 0.66 to 0.79 | 0.8 |
| 0.79 to 0.92 | 0.4 |
| 0.92 to 1.06 | 0.8 |
| 1.06 to 1.19 | 0.8 |
| 1.19 to 1.32 | 1.0 |
| 1.32 to 1.45 | 0.9 |
| 1.45 to 1.58 | 0.6 |
| 1.58 to 1.71 | 0.5 |
| 1.71 to 1.85 | 0.9 |
| 1.85 to 1.98 | 0.8 |
| 1.98 to 2.11 | 0.3 |
| 2.11 to 2.24 | 0.9 |
| 2.24 to 2.37 | 0.5 |
| 2.37 to 2.51 | 0.3 |
| 2.51 to 2.64 | 0.2 |

| Mean free path up to (nm) | Share of the particle conductivity |
| --- | --- |
| 0.060 | 1.3% |
| 0.12 | 5.0% |
| 0.24 | 15.3% |
| 0.48 | 37.9% |
| 0.96 | 53.0% |
| 1.9 | 69.8% |
| 3.9 | 90.1% |

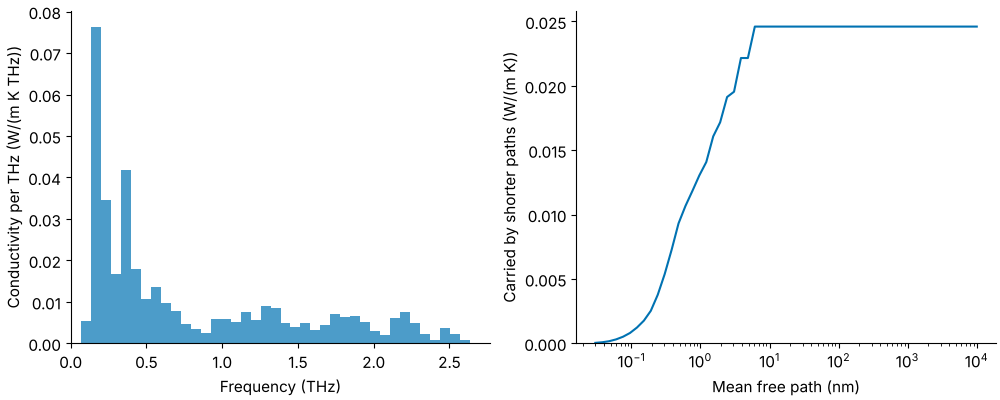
Which phonons of S8 carry the particle part of the conductivity at 300 K, by frequency (left) and accumulated over mean free path (right). Half of it comes from under 0.5 THz, and half from paths shorter than 0.83 nm.

Walls a distance L apart add a rate of about v/L to each mode. This is the mean conductivity with them, taking the terms between branches as unchanged, beside that of an isotopically pure crystal.

| T (K) | Large crystal | L = 10 nm | L = 30 nm | L = 100 nm | L = 1,000 nm | No isotopes |
| --- | --- | --- | --- | --- | --- | --- |
| 100 | 0.246 | 0.227 | 0.237 | 0.243 | 0.245 | 0.246 |
| 300 | 0.117 | 0.114 | 0.116 | 0.117 | 0.117 | 0.117 |
| 600 | 0.0669 | 0.0661 | 0.0666 | 0.0668 | 0.0669 | 0.0669 |

#### Convergence

At 300 K, as means over directions in W/(m K):

| Run | Wave vectors | Range of the constants (Å) | As particles | Between branches | Total |
| --- | --- | --- | --- | --- | --- |
| Main | 126 | 6.84 | 0.025 | 0.093 | 0.117 |
| Coarser mesh | 36 | 6.84 | 0.026 | 0.092 | 0.117 |
| Coarser mesh and shorter range | 36 | 5.61 | 0.207 | 0.200 | 0.406 |

The potential was tested against r²SCAN+rVV10 in a cell of 48 atoms of S8, at rest and with every atom moved at random by about 0.06 Å along each axis, one way and then the opposite way. The part of the forces that changes sign is harmonic, and the part that keeps its sign is anharmonic.

| Part | DFT's rms force (eV/Å) | The potential's over DFT's, by least squares | Rms miss |
| --- | --- | --- | --- |
| Harmonic | 0.0870 | 0.77 | 47% |
| Anharmonic | 0.0137 | 1.02 | 179% |

The runs' differences give an error bar on the mean at 300 K. Where the finer mesh gives more, what a mesh misses is taken to go as its spacing. The particle part goes as the harmonic constants to the power 3.5, over the square of the cubic ones, and the coherence roughly as the root of the harmonic ones. Scaling each set to match DFT's forces gives the last two rows.

| Source | Arithmetic | Change (W/(m K)) |
| --- | --- | --- |
| Mesh, carried on to an endless one | (0.117 − 0.117)/(∛(126/36) − 1) | 0.000 |
| Range of the constants | 0.406 − 0.117 | 0.289 |
| The potential against DFT, in the particle part | 0.025 × (1.02²/0.77^3.5 − 1) | 0.040 |
| The potential against DFT, in the coherence | 0.093 × (1/√0.77 − 1) | 0.013 |

The root of the sum of their squares is 0.292 W/(m K).

A finite mesh misses the longest sound waves, and relaxation times treat collisions that keep the crystal momentum as if they resisted the flow. Both tend to make the value too low, and leaving out four-phonon scattering and defects makes it too high.

### The polymorph's values

At 300 K the mean is 0.1 ± 0.3 W/(m K). That bar is the mean's alone, and covers the mesh and the range of the third-order constants, and the potential's difference from DFT. It doesn't cover the harmonic supercell's size, four-phonon scattering, the shift of frequencies with temperature or defects, which may matter more.

At 300 K S8 conducts 0.107, 0.160 and 0.0733 W/(m K) along its conventional axes a, b and c. Half of its particle part comes from mean free paths under 0.83 nm, and grains of 30 nm would bring the mean down to 0.116 W/(m K).

In S8 a shorter range for the third-order constants changes the value by 246%, so it isn't converged in that range. In S8 the modes' widths at 300 K average 60% of their frequencies, counting none as over 100%, and modes wider than their frequency hold 20.4% of the heat capacity. The theory takes the widths to be small, so the value is far rougher than its bar. This is the lattice's part alone. If it is a metal, as in the DFT that relaxed it, the electrons carry heat too and scatter the phonons, and both are left out. For these phonons DFT's structure of S8 was relaxed afresh in PET-MAD, which changed it by 9.9% in volume and up to 1.13 Å in an atom's place. The phonons are those of the result, which can differ from the search's structure too. With the force constants interpolated between the supercell's own wave vectors, S8 has imaginary modes down to 0.48i THz, which are left out of any sum that meets them. At q = (1/2, 1/2, 0) in the conventional cell's reciprocal axes, interpolation gives 0.48i THz, and a supercell that holds that wave vector gives 0.47 THz. So that mode is an artefact of the interpolation. False softness tends to overstate the atoms' thermal motion, and makes other values that hang on the lowest modes less sure. In S8 49% of the rms force at 100 K isn't harmonic, so its values at that temperature and above are rough. The values are for a perfect crystal, and assume that the phase survives at each temperature.

Across the most widely spaced lattice planes of S8, which are 45.2 Å apart, the static elastic constants give the slowest sound 0.49 km/s. At that speed it reaches the zone's edge at only 0.05 THz (the speed over twice the spacing), so the cut at 0.1 THz probably leaves out that whole branch along that direction. The conductivity that way may then be too low by more than its bar. Such soft modes can also change with the size of the displacements behind the force constants, which no bar covers.

The terms between branches here have Lorentzian lines, which overstate the pairs of modes that lie far apart in frequency. A rough test took the modes as damped oscillators instead, with 16 wave vectors, a small supercell and the widths found before. At 300 K it lowers the mean conductivity of S8 by 6%, or 9% in the worst direction. So the values with Lorentzians are probably too high by about that much, which their bars don't cover.

## Powder patterns and thermal motion of polymorph S8

DFT here is VASP in r²SCAN+rVV10.

The potential here is PET-MAD (pet-mad-s v1.6.0), an open one that learned r²SCAN and covers these elements. It has no spin–orbit coupling, and no bar covers that. Fr is given a mass of 223.02, and the heat and damage of radioactive decay are left out.

A powder pattern is how a laboratory would recognise the phase. The lines' places follow from the cell by Bragg's law, λ = 2d sin θ, and their strengths from the structure factor F = Σ f·exp(−2π² g·U·g)·exp(2πi g·r), summed over the atoms. Here g is the reciprocal vector of length 1/d, r an atom's place, U its tensor of mean square displacements, and f its scattering strength. For X-rays f starts at the atomic number and falls with sin θ/λ, and for neutrons it's a fixed length, which doesn't grow with the atomic number. Both come from standard tables for neutral, natural atoms. The wavelength is set to λ = 1.5406 Å (copper Kα₁) throughout.

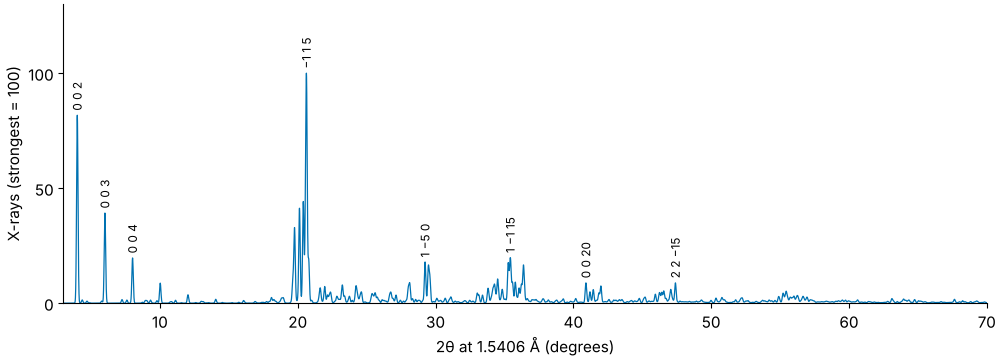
The calculated powder pattern of S8, for X-rays. Lines are given a full width of 0.12°, and some strong peaks are labelled, in the conventional cell of S8, by the reflection that adds the most at their top.

### Polymorph S8

DFT's static cell, in P1, has a = 5.249, b = 20.379 and c = 44.147 Å, with α = 87.1°, β = 88.7° and γ = 84.1°. No thermal expansion could be calculated for it, so that cell is used, and a warm sample's lines would shift.

#### Thermal motion

An atom of mass m has U = Σ E·e·e*/(m·ω²), averaged over the mesh's wave vectors and summed over the branches, where E is a mode's energy with its zero-point part and e the atom's part of its eigenvector. These come from PET-MAD's harmonic phonons, on a mesh of 22×6×2. A finite mesh misses a little of the longest waves' motion. At 300 K the distinct sites have the following, in Å², with B = 8π²U for the mean.

| Element and Wyckoff letter | x | y | z | Least U | Middle | Greatest | Mean U | B |
| --- | --- | --- | --- | --- | --- | --- | --- | --- |
| Hg a | 0.9604 | 0.5754 | 0.2501 | 0.0281 | 0.0347 | 0.0529 | 0.0386 | 3.05 |
| Hg a | 0.8376 | 0.9037 | 0.2427 | 0.0304 | 0.0494 | 0.0546 | 0.0448 | 3.54 |
| Hg a | 0.4237 | 0.6444 | 0.2605 | 0.0288 | 0.0398 | 0.0584 | 0.0423 | 3.34 |
| Hg a | 0.3073 | 0.9682 | 0.2414 | 0.0290 | 0.0366 | 0.0699 | 0.0451 | 3.56 |
| Hg a | 0.2011 | 0.1182 | 0.2383 | 0.0300 | 0.0335 | 0.0510 | 0.0382 | 3.01 |
| Hg a | 0.5837 | 0.3452 | 0.2397 | 0.0287 | 0.0320 | 0.0486 | 0.0364 | 2.87 |
| Hg a | 0.6603 | 0.1943 | 0.2384 | 0.0284 | 0.0321 | 0.0492 | 0.0366 | 2.89 |
| Hg a | 0.0522 | 0.4266 | 0.2407 | 0.0297 | 0.0328 | 0.0491 | 0.0372 | 2.94 |
| Fr a | 0.4855 | 0.5393 | 0.0014 | 0.0448 | 0.0568 | 0.0675 | 0.0564 | 4.45 |
| Fr a | 0.7365 | 0.7872 | 0.0041 | 0.0320 | 0.0379 | 0.0602 | 0.0434 | 3.42 |
| Fr a | 0.1391 | 0.6694 | 0.9034 | 0.0379 | 0.0490 | 0.0632 | 0.0500 | 3.95 |
| Fr a | 0.3891 | 0.9184 | 0.9051 | 0.0509 | 0.0652 | 0.0673 | 0.0611 | 4.83 |
| Fr a | 0.7823 | 0.8000 | 0.8016 | 0.0556 | 0.0628 | 0.0686 | 0.0624 | 4.92 |
| Fr a | 0.5054 | 0.5528 | 0.8011 | 0.0392 | 0.0486 | 0.0628 | 0.0502 | 3.96 |
| Fr a | 0.4151 | 0.9350 | 0.7040 | 0.0597 | 0.0629 | 0.0772 | 0.0666 | 5.26 |
| Fr a | 0.1717 | 0.6866 | 0.7014 | 0.0457 | 0.0587 | 0.0622 | 0.0555 | 4.39 |
| Fr a | 0.5165 | 0.5630 | 0.6029 | 0.0474 | 0.0606 | 0.0615 | 0.0565 | 4.46 |
| Fr a | 0.8087 | 0.8155 | 0.6011 | 0.0465 | 0.0611 | 0.0728 | 0.0601 | 4.75 |
| Fr a | 0.1916 | 0.6923 | 0.5032 | 0.0485 | 0.0548 | 0.0595 | 0.0543 | 4.28 |
| Fr a | 0.4666 | 0.9463 | 0.5018 | 0.0466 | 0.0535 | 0.0622 | 0.0541 | 4.27 |
| Fr a | 0.8636 | 0.8261 | 0.4066 | 0.0433 | 0.0506 | 0.0696 | 0.0545 | 4.30 |
| Fr a | 0.5511 | 0.5690 | 0.4142 | 0.0419 | 0.0457 | 0.1026 | 0.0634 | 5.01 |
| Fr a | 0.7344 | 0.0437 | 0.2956 | 0.0349 | 0.0402 | 0.0498 | 0.0416 | 3.29 |
| Fr a | 0.3472 | 0.8290 | 0.2978 | 0.0378 | 0.0473 | 0.0798 | 0.0550 | 4.34 |
| Fr a | 0.7758 | 0.7475 | 0.2047 | 0.0389 | 0.0649 | 0.0841 | 0.0626 | 4.95 |
| Fr a | 0.5073 | 0.5144 | 0.1938 | 0.0311 | 0.0424 | 0.0537 | 0.0424 | 3.35 |
| Fr a | 0.3177 | 0.9002 | 0.1068 | 0.0256 | 0.0359 | 0.0466 | 0.0360 | 2.84 |
| Fr a | 0.1000 | 0.6616 | 0.0982 | 0.0319 | 0.0486 | 0.0522 | 0.0442 | 3.49 |
| Fr a | 0.9720 | 0.0295 | 0.0042 | 0.0338 | 0.0527 | 0.0921 | 0.0595 | 4.70 |
| Fr a | 0.2535 | 0.2894 | 0.0024 | 0.0635 | 0.0796 | 0.1410 | 0.0947 | 7.48 |
| Fr a | 0.6035 | 0.1689 | 0.9044 | 0.0399 | 0.0586 | 0.0839 | 0.0608 | 4.80 |
| Fr a | 0.8716 | 0.4210 | 0.9014 | 0.0403 | 0.0631 | 0.0689 | 0.0574 | 4.53 |
| Fr a | 0.2412 | 0.3021 | 0.8051 | 0.0399 | 0.0563 | 0.0673 | 0.0545 | 4.30 |
| Fr a | 0.0152 | 0.0503 | 0.8064 | 0.0564 | 0.0697 | 0.0806 | 0.0689 | 5.44 |
| Fr a | 0.8841 | 0.4318 | 0.7026 | 0.0437 | 0.0479 | 0.0594 | 0.0503 | 3.97 |
| Fr a | 0.6633 | 0.1844 | 0.7052 | 0.0603 | 0.0622 | 0.0649 | 0.0625 | 4.93 |
| Fr a | 0.0502 | 0.0602 | 0.6023 | 0.0613 | 0.0620 | 0.0666 | 0.0633 | 5.00 |
| Fr a | 0.2990 | 0.3124 | 0.6044 | 0.0490 | 0.0617 | 0.0758 | 0.0622 | 4.91 |
| Fr a | 0.7235 | 0.1947 | 0.5051 | 0.0443 | 0.0535 | 0.0800 | 0.0593 | 4.68 |
| Fr a | 0.9141 | 0.4452 | 0.5056 | 0.0561 | 0.0587 | 0.1033 | 0.0727 | 5.74 |
| Fr a | 0.3614 | 0.3301 | 0.4065 | 0.0382 | 0.0462 | 0.0749 | 0.0531 | 4.19 |
| Fr a | 0.1440 | 0.0882 | 0.4015 | 0.0362 | 0.0426 | 0.0566 | 0.0452 | 3.57 |
| Fr a | 0.5069 | 0.4695 | 0.3013 | 0.0332 | 0.0374 | 0.0452 | 0.0386 | 3.05 |
| Fr a | 0.1067 | 0.2599 | 0.2955 | 0.0300 | 0.0341 | 0.0375 | 0.0339 | 2.68 |
| Fr a | 0.1190 | 0.2798 | 0.1866 | 0.0310 | 0.0391 | 0.0416 | 0.0372 | 2.94 |
| Fr a | 0.7516 | 0.0466 | 0.1831 | 0.0292 | 0.0352 | 0.0543 | 0.0396 | 3.12 |
| Fr a | 0.8233 | 0.4070 | 0.0976 | 0.0410 | 0.0844 | 0.1281 | 0.0845 | 6.67 |
| Fr a | 0.9214 | 0.6553 | 0.3229 | 0.0357 | 0.0491 | 0.0575 | 0.0474 | 3.74 |

| T (K) | Mean U of Hg | Mean U of Fr |
| --- | --- | --- |
| 0 | 0.0024 | 0.0025 |
| 100 | 0.0135 | 0.0186 |
| 200 | 0.0267 | 0.0370 |
| 300 | 0.0399 | 0.0554 |
| 400 | 0.0532 | 0.0738 |
| 600 | 0.0797 | 0.1107 |
| 900 | 0.1195 | 0.1660 |

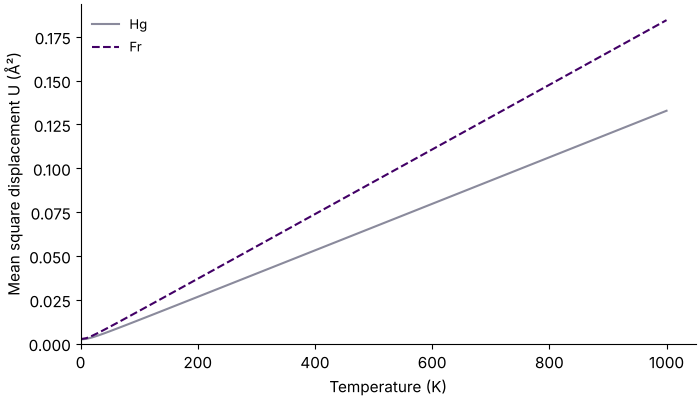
The harmonic mean square displacement along one direction in S8, averaged over directions and over each element's atoms. What remains at 0 K is zero-point motion.

#### The strongest X-ray line, worked through

For 0 0 2, d = 22.0415 Å, so 2θ = 4.01° and sin θ/λ = 0.0227 per Å. Each element's sum is over its atoms in the calculated cell of 48, and holds their phases and thermal factors.

| Element | f (electrons) | Sum, real part | Imaginary part |
| --- | --- | --- | --- |
| Hg | 79.73 | −7.928 | 0.602 |
| Fr | 86.60 | −0.372 | −1.037 |

Adding f times each sum gives |F| = 665.7 electrons. The line's strength is |F|² times the number of equivalent reflections, 2, times the Lorentz and polarisation factor (1 + cos²2θ)/(sin²θ·cos θ) = 1634.6.

#### Lines

From 2θ = 3.1° to 70°, 191 distinct reflections reach 1% of the strongest for X-rays. These are the 150 strongest. Reflections that overlap are listed apart.

| h k l | d (Å) | 2θ (°) | Equivalents | X-ray F (electrons) | X-ray strength (strongest = 100) |
| --- | --- | --- | --- | --- | --- |
| 0 0 2 | 22.0415 | 4.01 | 2 | 665.7 | 100.0 |
| 0 1 0 | 20.2456 | 4.36 | 2 | 95.0 | 1.7 |
| 0 0 3 | 14.6944 | 6.01 | 2 | 689.2 | 47.5 |
| 0 1 3 | 12.1813 | 7.25 | 2 | 165.6 | 1.9 |
| 0 1 −3 | 11.6227 | 7.60 | 2 | 162.2 | 1.6 |
| 0 0 4 | 11.0208 | 8.02 | 2 | 654.6 | 24.0 |
| 0 1 −4 | 9.4851 | 9.32 | 2 | 196.7 | 1.6 |
| 0 0 5 | 8.8166 | 10.02 | 2 | 545.6 | 10.6 |
| 0 1 −5 | 7.9413 | 11.13 | 2 | 230.8 | 1.5 |
| 0 0 6 | 7.3472 | 12.04 | 2 | 424.5 | 4.5 |
| 0 0 7 | 6.2976 | 14.05 | 2 | 335.9 | 2.0 |
| 0 0 8 | 5.5104 | 16.07 | 2 | 315.6 | 1.4 |
| 0 0 9 | 4.8981 | 18.10 | 2 | 453.9 | 2.2 |
| −1 1 3 | 4.6726 | 18.98 | 2 | 403.5 | 1.6 |
| 0 4 −4 | 4.5158 | 19.64 | 2 | 1054.6 | 10.1 |
| −1 1 4 | 4.4974 | 19.72 | 2 | 727.6 | 4.8 |
| 0 4 5 | 4.4861 | 19.77 | 2 | 2020.9 | 36.6 |
| 0 0 10 | 4.4083 | 20.13 | 2 | 2406.7 | 50.1 |
| 1 3 0 | 4.3496 | 20.40 | 2 | 1917.1 | 30.9 |
| 1 3 1 | 4.3481 | 20.41 | 2 | 1655.3 | 23.0 |
| 1 −1 5 | 4.3132 | 20.58 | 2 | 2334.6 | 45.0 |
| 1 3 2 | 4.3049 | 20.62 | 2 | 574.0 | 2.7 |
| −1 1 5 | 4.2991 | 20.64 | 2 | 2474.1 | 50.2 |
| 0 4 −5 | 4.2989 | 20.64 | 2 | 2397.2 | 47.1 |
| 0 4 6 | 4.2676 | 20.80 | 2 | 1650.1 | 22.0 |
| 1 −1 6 | 4.1038 | 21.64 | 2 | 957.3 | 6.8 |
| 0 4 7 | 4.0438 | 21.96 | 2 | 1027.3 | 7.6 |
| 0 0 11 | 4.0076 | 22.16 | 2 | 719.2 | 3.7 |
| 1 3 −4 | 3.9841 | 22.30 | 2 | 516.9 | 1.9 |
| 1 −2 5 | 3.9667 | 22.40 | 2 | 767.7 | 4.1 |
| 1 −1 7 | 3.8916 | 22.83 | 2 | 676.0 | 3.0 |
| 1 3 −5 | 3.8317 | 23.19 | 2 | 658.5 | 2.8 |
| −1 2 6 | 3.8239 | 23.24 | 2 | 529.0 | 1.8 |
| 0 4 8 | 3.8227 | 23.25 | 2 | 764.3 | 3.7 |
| 1 3 6 | 3.8203 | 23.26 | 2 | 577.1 | 2.1 |
| 1 −2 6 | 3.7989 | 23.40 | 2 | 730.9 | 3.4 |
| 0 5 −4 | 3.7414 | 23.76 | 2 | 685.3 | 2.9 |
| 1 2 8 | 3.7117 | 23.96 | 2 | 498.4 | 1.5 |
| 0 0 12 | 3.6736 | 24.21 | 2 | 689.5 | 2.8 |
| 1 3 −6 | 3.6699 | 24.23 | 2 | 807.8 | 3.8 |
| −1 1 8 | 3.6691 | 24.24 | 2 | 515.0 | 1.6 |
| 1 3 7 | 3.6581 | 24.31 | 2 | 692.6 | 2.8 |
| −1 2 7 | 3.6514 | 24.36 | 2 | 504.9 | 1.5 |
| 1 −2 7 | 3.6261 | 24.53 | 2 | 713.5 | 2.9 |
| 0 5 −5 | 3.6127 | 24.62 | 2 | 703.2 | 2.8 |
| 0 4 9 | 3.6099 | 24.64 | 2 | 601.7 | 2.1 |
| 1 2 9 | 3.5144 | 25.32 | 2 | 500.1 | 1.3 |
| 1 3 −7 | 3.5047 | 25.39 | 2 | 840.1 | 3.8 |
| 1 3 8 | 3.4928 | 25.48 | 2 | 689.9 | 2.5 |
| −1 2 8 | 3.4784 | 25.59 | 2 | 618.3 | 2.0 |
| 0 5 −6 | 3.4745 | 25.62 | 2 | 615.6 | 2.0 |
| −1 1 9 | 3.4697 | 25.65 | 2 | 623.1 | 2.0 |
| 1 −2 8 | 3.4534 | 25.78 | 2 | 732.3 | 2.8 |
| 0 4 10 | 3.4085 | 26.12 | 2 | 563.2 | 1.6 |
| 1 3 −8 | 3.3405 | 26.66 | 2 | 777.4 | 2.9 |
| 0 5 −7 | 3.3319 | 26.73 | 2 | 545.5 | 1.4 |
| 1 3 9 | 3.3289 | 26.76 | 2 | 609.4 | 1.8 |
| 1 2 10 | 3.3264 | 26.78 | 2 | 654.8 | 2.0 |
| −1 2 9 | 3.3091 | 26.92 | 2 | 590.8 | 1.6 |
| 1 −2 9 | 3.2849 | 27.12 | 2 | 748.1 | 2.6 |
| −1 1 10 | 3.2813 | 27.15 | 2 | 621.0 | 1.8 |
| 1 3 −9 | 3.1808 | 28.03 | 2 | 1250.7 | 6.8 |
| 1 3 10 | 3.1696 | 28.13 | 2 | 1477.3 | 9.3 |
| 1 −2 10 | 3.1231 | 28.56 | 2 | 646.3 | 1.7 |
| 1 −5 0 | 3.0522 | 29.24 | 2 | 2143.0 | 18.1 |
| −1 5 1 | 3.0507 | 29.25 | 2 | 770.8 | 2.3 |
| 1 3 −10 | 3.0276 | 29.48 | 2 | 2160.5 | 18.1 |
| 1 3 11 | 3.0169 | 29.59 | 2 | 1830.0 | 12.9 |
| 1 3 12 | 2.8721 | 31.11 | 2 | 856.8 | 2.5 |
| −1 6 1 | 2.7106 | 33.02 | 2 | 929.1 | 2.6 |
| 1 −6 0 | 2.7105 | 33.02 | 2 | 720.4 | 1.6 |
| −1 6 2 | 2.7004 | 33.15 | 2 | 913.5 | 2.5 |
| 1 −6 1 | 2.7003 | 33.15 | 2 | 694.8 | 1.5 |
| −1 6 3 | 2.6804 | 33.40 | 2 | 911.2 | 2.5 |
| 1 −6 2 | 2.6802 | 33.40 | 2 | 711.9 | 1.5 |
| −1 6 4 | 2.6512 | 33.78 | 2 | 743.6 | 1.6 |
| 1 7 1 | 2.6508 | 33.79 | 2 | 792.5 | 1.8 |
| 1 7 0 | 2.6470 | 33.84 | 2 | 756.2 | 1.6 |
| 1 7 2 | 2.6450 | 33.86 | 2 | 892.4 | 2.3 |
| 1 7 3 | 2.6298 | 34.06 | 2 | 813.7 | 1.9 |
| 2 1 0 | 2.6229 | 34.16 | 2 | 1010.2 | 2.9 |
| 2 1 1 | 2.6219 | 34.17 | 2 | 1063.0 | 3.2 |
| 0 4 −14 | 2.6164 | 34.25 | 2 | 966.0 | 2.6 |
| 2 1 −1 | 2.6147 | 34.27 | 2 | 974.6 | 2.7 |
| 2 1 2 | 2.6117 | 34.31 | 2 | 1005.6 | 2.8 |
| 1 7 4 | 2.6058 | 34.39 | 2 | 824.0 | 1.9 |
| 0 4 15 | 2.5978 | 34.50 | 2 | 1784.2 | 8.8 |
| 2 1 −2 | 2.5975 | 34.50 | 2 | 909.3 | 2.3 |
| 2 1 3 | 2.5926 | 34.57 | 2 | 730.2 | 1.5 |
| 1 7 5 | 2.5735 | 34.83 | 2 | 1433.1 | 5.6 |
| 1 7 −4 | 2.5430 | 35.26 | 2 | 2076.3 | 11.3 |
| −1 5 10 | 2.5422 | 35.28 | 2 | 1813.0 | 8.6 |
| 1 7 6 | 2.5341 | 35.39 | 2 | 1616.1 | 6.8 |
| 0 8 1 | 2.5337 | 35.40 | 2 | 1488.9 | 5.8 |
| 0 8 0 | 2.5307 | 35.44 | 2 | 1449.4 | 5.5 |
| 1 −1 15 | 2.5293 | 35.46 | 2 | 1919.6 | 9.6 |
| −1 1 15 | 2.5207 | 35.59 | 2 | 1907.6 | 9.4 |
| 2 2 −4 | 2.5071 | 35.79 | 2 | 1571.6 | 6.3 |
| 2 2 5 | 2.5070 | 35.79 | 2 | 1314.2 | 4.4 |
| 1 7 −5 | 2.4986 | 35.91 | 2 | 858.9 | 1.9 |
| 0 4 −15 | 2.4888 | 36.06 | 2 | 1692.0 | 7.2 |
| 1 −5 10 | 2.4779 | 36.22 | 2 | 1877.1 | 8.7 |
| 0 4 16 | 2.4716 | 36.32 | 2 | 1174.0 | 3.4 |
| 2 2 −5 | 2.4675 | 36.38 | 2 | 1280.4 | 4.0 |
| 2 2 6 | 2.4674 | 36.38 | 2 | 1498.5 | 5.5 |
| 2 −2 0 | 2.4674 | 36.38 | 2 | 1731.2 | 7.4 |
| 2 −2 1 | 2.4641 | 36.43 | 2 | 915.5 | 2.1 |
| −1 5 11 | 2.4608 | 36.48 | 2 | 908.9 | 2.0 |
| 0 8 10 | 2.2431 | 40.17 | 2 | 983.3 | 1.9 |
| 0 8 −9 | 2.2044 | 40.91 | 2 | 1219.8 | 2.8 |
| 0 0 20 | 2.2042 | 40.91 | 2 | 1872.0 | 6.6 |
| 0 8 11 | 2.1891 | 41.21 | 2 | 1716.8 | 5.5 |
| 2 6 1 | 2.1771 | 41.44 | 2 | 1839.5 | 6.2 |
| 2 −2 10 | 2.1566 | 41.85 | 2 | 1546.6 | 4.3 |
| −2 2 10 | 2.1495 | 42.00 | 2 | 1659.2 | 4.9 |
| 0 8 −10 | 2.1495 | 42.00 | 2 | 1377.1 | 3.4 |
| 2 −2 11 | 2.1047 | 42.94 | 2 | 887.2 | 1.3 |
| 1 7 15 | 2.0215 | 44.80 | 2 | 1007.2 | 1.6 |
| 1 3 20 | 2.0035 | 45.22 | 2 | 1083.0 | 1.8 |
| 1 7 −14 | 1.9747 | 45.92 | 2 | 978.8 | 1.4 |
| 2 2 15 | 1.9730 | 45.96 | 2 | 1254.3 | 2.3 |
| 1 7 16 | 1.9622 | 46.23 | 2 | 1351.3 | 2.6 |
| −1 9 5 | 1.9600 | 46.28 | 2 | 1399.4 | 2.8 |
| 2 6 −9 | 1.9548 | 46.42 | 2 | 1875.4 | 5.0 |
| 2 6 11 | 1.9493 | 46.55 | 2 | 1702.2 | 4.1 |
| 1 −9 4 | 1.9488 | 46.57 | 2 | 1065.7 | 1.6 |
| −1 9 6 | 1.9421 | 46.74 | 2 | 1013.4 | 1.4 |
| 1 3 −20 | 1.9308 | 47.03 | 2 | 1369.9 | 2.6 |
| −2 6 5 | 1.9288 | 47.08 | 2 | 1440.8 | 2.9 |
| 1 −9 5 | 1.9288 | 47.08 | 2 | 1234.5 | 2.1 |
| 1 3 21 | 1.9254 | 47.17 | 2 | 1202.9 | 2.0 |
| 2 2 −15 | 1.9164 | 47.40 | 2 | 1558.5 | 3.3 |
| 1 7 −15 | 1.9164 | 47.40 | 2 | 1394.2 | 2.6 |
| 2 −6 5 | 1.9157 | 47.42 | 2 | 1443.5 | 2.8 |
| −1 5 20 | 1.8106 | 50.36 | 2 | 1198.0 | 1.7 |
| 1 11 1 | 1.7966 | 50.78 | 2 | 1466.0 | 2.5 |
| 1 −5 20 | 1.7642 | 51.78 | 2 | 1096.6 | 1.3 |
| 3 1 1 | 1.7491 | 52.26 | 2 | 1105.2 | 1.3 |
| 1 11 11 | 1.6715 | 54.88 | 2 | 1518.2 | 2.2 |
| 1 −1 25 | 1.6625 | 55.20 | 2 | 1216.5 | 1.4 |
| 0 12 6 | 1.6623 | 55.21 | 2 | 1412.5 | 1.9 |
| 0 8 21 | 1.6563 | 55.43 | 2 | 1188.7 | 1.3 |
| 1 11 −9 | 1.6561 | 55.44 | 2 | 1338.6 | 1.7 |
| 0 12 −4 | 1.6555 | 55.46 | 2 | 1258.2 | 1.5 |
| 2 10 −4 | 1.6531 | 55.55 | 2 | 1391.5 | 1.8 |
| −2 6 15 | 1.6485 | 55.72 | 2 | 1241.3 | 1.5 |
| 2 −2 20 | 1.6469 | 55.77 | 2 | 1221.6 | 1.4 |
| −2 2 20 | 1.6406 | 56.01 | 2 | 1320.4 | 1.6 |
| 3 5 6 | 1.6333 | 56.28 | 2 | 1231.7 | 1.4 |
| 2 −6 15 | 1.6241 | 56.63 | 2 | 1272.4 | 1.5 |

### Limits

As a test, six supercells were drawn from the harmonic phonons' own distribution of displacements, with zero-point motion. This is the rms force that the harmonic constants miss in them, as a share of the whole, at the first of 100, 300 and 600 K where it passes 40%. A large share need not shift an element's mean frequency much.

| T (K) | All atoms of S8 | Hg | Fr |
| --- | --- | --- | --- |
| 100 | 49% | 32% | 53% |

Texture, absorption, anomalous scattering and diffuse scattering are left out. The peaks' angles have no error bar, since PET-MAD's relaxed structure is too far from DFT's for their lines to be compared. No thermal expansion could be calculated for S8, so its cell is the static one, and a warm sample's lines would shift. For these phonons DFT's structure of S8 was relaxed afresh in PET-MAD, which changed it by 9.9% in volume and up to 1.13 Å in an atom's place. Only the thermal motion and expansion come from the result, which can differ from the search's structure too. With the force constants interpolated between the supercell's own wave vectors, S8 has imaginary modes down to 0.48i THz, which are left out of any sum that meets them. At q = (1/2, 1/2, 0) in the conventional cell's reciprocal axes, interpolation gives 0.48i THz, and a supercell that holds that wave vector gives 0.47 THz. So that mode is an artefact of the interpolation. False softness tends to overstate the atoms' thermal motion, and makes other values that hang on the lowest modes less sure. In S8 49% of the rms force at 100 K isn't harmonic, so its values at that temperature and above are rough. No neutron scattering length is tabulated for Fr in pymatgen, so there is no neutron pattern.

## Local structure and the atoms' vibrations of polymorph S8

The potential here is PET-MAD (pet-mad-s v1.6.0), an open one that learned r²SCAN and covers these elements. It has no spin–orbit coupling, and no bar covers that. Fr is given a mass of 223.02, and the heat and damage of radioactive decay are left out.

Total scattering and X-ray absorption fine structure see distances between atoms, blurred by vibration. Neighbours tend to move together, so the blur is less than their separate motions would give. For two atoms joined by the unit vector d, the mean square relative displacement is σ² = d·U₁·d + d·U₂·d − 2⟨(d·u₁)(d·u₂)⟩, where U is an atom's own mean square displacement and the last term is summed over all the phonons with their phases.

### Polymorph S8

The phonons are PET-MAD's, from a supercell of 192 atoms and a mesh of 22×6×2 wave vectors. Distances are those of its static structure, with no thermal expansion.

#### Near contacts

Each row is a set of contacts that symmetry makes equal, in the first shell of its two elements. Two elements are listed if their shortest distance is within 1.25 times the larger of their nearest-neighbour distances. A shell ends at the widest gap in their distances that begins within 1.35 times the shortest. σ² is in Å². The last column is the share of the two atoms' separate motion at 300 K that their moving together removes.

| Pair | Length (Å) | In the primitive cell | σ² at 20 K | σ² at 100 K | σ² at 200 K | σ² at 300 K | σ² at 450 K | σ² at 600 K | Correlation |
| --- | --- | --- | --- | --- | --- | --- | --- | --- | --- |
| Hg–Hg | 3.011 | 1 | 0.0030 | 0.0078 | 0.0149 | 0.0222 | 0.0332 | 0.0442 | 62% |
| Hg–Hg | 3.023 | 1 | 0.0031 | 0.0081 | 0.0155 | 0.0231 | 0.0346 | 0.0460 | 63% |
| Hg–Hg | 3.026 | 1 | 0.0031 | 0.0078 | 0.0150 | 0.0223 | 0.0333 | 0.0444 | 62% |
| Hg–Hg | 3.035 | 1 | 0.0032 | 0.0084 | 0.0163 | 0.0243 | 0.0363 | 0.0484 | 65% |
| Hg–Hg | 3.042 | 1 | 0.0033 | 0.0090 | 0.0173 | 0.0258 | 0.0386 | 0.0514 | 60% |
| Hg–Hg | 3.044 | 1 | 0.0032 | 0.0084 | 0.0163 | 0.0242 | 0.0362 | 0.0483 | 59% |
| Hg–Hg | 3.054 | 1 | 0.0034 | 0.0093 | 0.0179 | 0.0267 | 0.0400 | 0.0533 | 59% |
| Hg–Hg | 3.055 | 1 | 0.0033 | 0.0088 | 0.0169 | 0.0252 | 0.0377 | 0.0502 | 57% |
| Hg–Hg | 3.065 | 1 | 0.0034 | 0.0093 | 0.0180 | 0.0269 | 0.0402 | 0.0535 | 58% |
| Hg–Hg | 3.078 | 1 | 0.0037 | 0.0105 | 0.0203 | 0.0304 | 0.0454 | 0.0605 | 58% |
| Hg–Hg | 3.080 | 1 | 0.0036 | 0.0101 | 0.0197 | 0.0293 | 0.0439 | 0.0585 | 55% |
| Fr–Hg | 3.690 | 1 | 0.0036 | 0.0106 | 0.0207 | 0.0309 | 0.0462 | 0.0615 | 67% |
| Fr–Hg | 3.757 | 1 | 0.0041 | 0.0127 | 0.0249 | 0.0372 | 0.0557 | 0.0742 | 60% |
| Fr–Hg | 3.787 | 1 | 0.0037 | 0.0109 | 0.0212 | 0.0317 | 0.0474 | 0.0631 | 55% |
| Fr–Hg | 3.801 | 1 | 0.0043 | 0.0134 | 0.0263 | 0.0393 | 0.0589 | 0.0785 | 61% |
| Fr–Hg | 3.809 | 1 | 0.0039 | 0.0118 | 0.0231 | 0.0344 | 0.0515 | 0.0686 | 56% |
| Fr–Hg | 3.819 | 1 | 0.0043 | 0.0137 | 0.0268 | 0.0401 | 0.0600 | 0.0799 | 52% |
| Fr–Hg | 3.830 | 1 | 0.0043 | 0.0134 | 0.0263 | 0.0393 | 0.0588 | 0.0784 | 52% |
| Fr–Hg | 3.830 | 1 | 0.0038 | 0.0115 | 0.0225 | 0.0336 | 0.0503 | 0.0670 | 54% |
| Fr–Hg | 3.834 | 1 | 0.0041 | 0.0126 | 0.0246 | 0.0367 | 0.0550 | 0.0733 | 54% |
| Fr–Hg | 3.836 | 1 | 0.0045 | 0.0149 | 0.0292 | 0.0436 | 0.0653 | 0.0871 | 49% |
| Fr–Hg | 3.840 | 1 | 0.0041 | 0.0127 | 0.0248 | 0.0370 | 0.0554 | 0.0739 | 52% |
| Fr–Hg | 3.844 | 1 | 0.0040 | 0.0125 | 0.0244 | 0.0364 | 0.0545 | 0.0726 | 53% |
| Fr–Hg | 3.845 | 1 | 0.0040 | 0.0124 | 0.0242 | 0.0362 | 0.0542 | 0.0722 | 47% |
| Fr–Hg | 3.846 | 1 | 0.0043 | 0.0136 | 0.0266 | 0.0398 | 0.0596 | 0.0794 | 51% |
| Fr–Hg | 3.849 | 1 | 0.0041 | 0.0127 | 0.0248 | 0.0371 | 0.0555 | 0.0740 | 52% |
| Fr–Hg | 3.850 | 1 | 0.0041 | 0.0126 | 0.0247 | 0.0368 | 0.0551 | 0.0735 | 49% |
| Fr–Hg | 3.850 | 1 | 0.0040 | 0.0125 | 0.0245 | 0.0366 | 0.0548 | 0.0730 | 49% |
| Fr–Hg | 3.854 | 1 | 0.0042 | 0.0132 | 0.0258 | 0.0385 | 0.0577 | 0.0769 | 53% |
| Fr–Hg | 3.854 | 1 | 0.0039 | 0.0121 | 0.0237 | 0.0354 | 0.0530 | 0.0706 | 48% |
| Fr–Hg | 3.858 | 1 | 0.0041 | 0.0127 | 0.0248 | 0.0371 | 0.0555 | 0.0740 | 50% |
| Fr–Hg | 3.869 | 1 | 0.0045 | 0.0146 | 0.0286 | 0.0428 | 0.0640 | 0.0853 | 47% |
| Fr–Hg | 3.869 | 1 | 0.0042 | 0.0131 | 0.0256 | 0.0382 | 0.0572 | 0.0762 | 52% |
| Fr–Hg | 3.871 | 1 | 0.0040 | 0.0125 | 0.0245 | 0.0366 | 0.0548 | 0.0730 | 47% |
| Fr–Hg | 3.872 | 1 | 0.0043 | 0.0140 | 0.0273 | 0.0409 | 0.0612 | 0.0815 | 54% |
| Fr–Hg | 3.874 | 1 | 0.0051 | 0.0177 | 0.0349 | 0.0522 | 0.0781 | 0.1041 | 45% |
| Fr–Hg | 3.884 | 1 | 0.0043 | 0.0138 | 0.0270 | 0.0403 | 0.0604 | 0.0804 | 47% |
| Fr–Hg | 3.888 | 1 | 0.0048 | 0.0160 | 0.0314 | 0.0469 | 0.0702 | 0.0935 | 54% |
| Fr–Hg | 3.888 | 1 | 0.0050 | 0.0170 | 0.0334 | 0.0499 | 0.0748 | 0.0997 | 46% |
| Fr–Hg | 3.889 | 1 | 0.0048 | 0.0161 | 0.0316 | 0.0472 | 0.0707 | 0.0942 | 48% |
| Fr–Hg | 3.893 | 1 | 0.0044 | 0.0142 | 0.0278 | 0.0416 | 0.0623 | 0.0830 | 50% |
| Fr–Hg | 3.893 | 2 | 0.0042 | 0.0132 | 0.0258 | 0.0385 | 0.0577 | 0.0768 | 47% |
| Fr–Hg | 3.893 | 1 | 0.0043 | 0.0138 | 0.0270 | 0.0403 | 0.0604 | 0.0804 | 46% |
| Fr–Hg | 3.896 | 1 | 0.0043 | 0.0138 | 0.0270 | 0.0403 | 0.0603 | 0.0804 | 46% |
| Fr–Hg | 3.914 | 1 | 0.0051 | 0.0178 | 0.0350 | 0.0523 | 0.0784 | 0.1045 | 42% |
| Fr–Hg | 3.919 | 1 | 0.0043 | 0.0139 | 0.0272 | 0.0406 | 0.0608 | 0.0810 | 45% |
| Fr–Hg | 3.924 | 1 | 0.0041 | 0.0128 | 0.0250 | 0.0373 | 0.0559 | 0.0745 | 46% |
| Fr–Hg | 3.928 | 1 | 0.0045 | 0.0148 | 0.0290 | 0.0433 | 0.0648 | 0.0864 | 47% |
| Fr–Hg | 3.933 | 1 | 0.0043 | 0.0137 | 0.0268 | 0.0400 | 0.0599 | 0.0798 | 46% |
| Fr–Hg | 3.939 | 1 | 0.0044 | 0.0141 | 0.0277 | 0.0414 | 0.0620 | 0.0826 | 47% |
| Fr–Hg | 3.946 | 1 | 0.0047 | 0.0155 | 0.0305 | 0.0455 | 0.0682 | 0.0909 | 46% |
| Fr–Hg | 3.949 | 1 | 0.0047 | 0.0156 | 0.0307 | 0.0459 | 0.0688 | 0.0916 | 48% |
| Fr–Hg | 3.957 | 1 | 0.0052 | 0.0181 | 0.0355 | 0.0532 | 0.0796 | 0.1061 | 39% |
| Fr–Hg | 3.995 | 1 | 0.0054 | 0.0187 | 0.0368 | 0.0551 | 0.0825 | 0.1099 | 46% |
| Fr–Hg | 4.022 | 1 | 0.0058 | 0.0207 | 0.0408 | 0.0610 | 0.0914 | 0.1219 | 39% |
| Fr–Hg | 4.454 | 1 | 0.0095 | 0.0392 | 0.0778 | 0.1165 | 0.1747 | 0.2329 | 7% |

Where a shell is narrow, a measurement sees its thermal σ² and the static variance of its lengths added together. By kind, and split at any gap of over 0.2 Å, these are:

| Pair | Contacts in the primitive cell | Mean length (Å) | Static variance (Å²) | Thermal σ² at 20 K (Å²) | At 300 K | Range of lengths (Å) | Range of σ² at 300 K |
| --- | --- | --- | --- | --- | --- | --- | --- |
| Hg–Hg | 11 | 3.047 | 0.0005 | 0.0033 | 0.0255 | 3.011 to 3.080 | 0.0222 to 0.0304 |
| Fr–Hg from 3.69 Å | 45 | 3.873 | 0.0034 | 0.0044 | 0.0411 | 3.690 to 4.022 | 0.0309 to 0.0610 |
| Fr–Hg from 4.45 Å | 1 | 4.454 | 0.0000 | 0.0095 | 0.1165 | 4.454 to 4.454 | 0.1165 to 0.1165 |

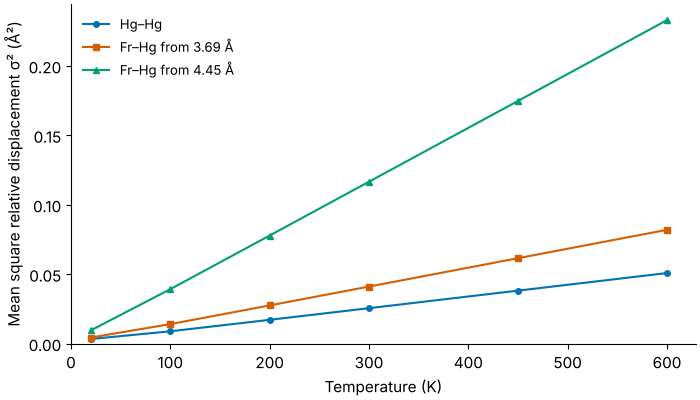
The mean σ² of each kind of near contact in S8. A stiff bond has a small value that rises slowly.

#### Pair distribution

Every pair within 13.5 Å adds a Gaussian of variance σ² at its distance. With ρᵢⱼ(r) the pairs of two elements per Å and per atom, each counted from both of its atoms, ρ the atoms per Å³ and w an element's weight, G(r) = Σ wᵢ·wⱼ·ρᵢⱼ(r)/(⟨w⟩²·r) − 4πr·ρ. Here ρ = 1/107.389. For X-rays w is taken as the atomic number. At 300 K, in 1/Å²:

| r (Å) | X-rays |
| --- | --- |
| 1.20 | −0.14 |
| 1.30 | −0.15 |
| 1.40 | −0.16 |
| 1.50 | −0.18 |
| 1.60 | −0.19 |
| 1.70 | −0.20 |
| 1.80 | −0.21 |
| 1.90 | −0.22 |
| 2.00 | −0.23 |
| 2.10 | −0.25 |
| 2.20 | −0.26 |
| 2.30 | −0.27 |
| 2.40 | −0.28 |
| 2.50 | −0.29 |
| 2.60 | −0.30 |
| 2.70 | −0.28 |
| 2.80 | −0.22 |
| 2.90 | −0.11 |
| 3.00 | −0.03 |
| 3.10 | −0.06 |
| 3.20 | −0.18 |
| 3.30 | −0.28 |
| 3.40 | −0.30 |
| 3.50 | −0.21 |
| 3.60 | −0.01 |
| 3.70 | 0.23 |
| 3.80 | 0.40 |
| 3.90 | 0.40 |
| 4.00 | 0.23 |
| 4.10 | −0.03 |
| 4.20 | −0.24 |
| 4.30 | −0.38 |
| 4.40 | −0.43 |
| 4.50 | −0.43 |
| 4.60 | −0.39 |
| 4.70 | −0.31 |
| 4.80 | −0.20 |
| 4.90 | −0.03 |
| 5.00 | 0.21 |
| 5.10 | 0.49 |
| 5.20 | 0.77 |
| 5.30 | 0.95 |
| 5.40 | 1.01 |
| 5.50 | 0.93 |
| 5.60 | 0.76 |
| 5.70 | 0.55 |
| 5.80 | 0.33 |
| 5.90 | 0.15 |
| 6.00 | 0.05 |
| 6.10 | 0.09 |
| 6.20 | 0.32 |
| 6.30 | 0.70 |
| 6.40 | 0.97 |
| 6.50 | 0.86 |
| 6.60 | 0.45 |
| 6.70 | 0.02 |
| 6.80 | −0.24 |
| 6.90 | −0.36 |
| 7.00 | −0.39 |
| 7.10 | −0.41 |
| 7.20 | −0.44 |
| 7.30 | −0.48 |
| 7.40 | −0.53 |
| 7.50 | −0.58 |
| 7.60 | −0.60 |
| 7.70 | −0.60 |
| 7.80 | −0.56 |
| 7.90 | −0.48 |
| 8.00 | −0.38 |

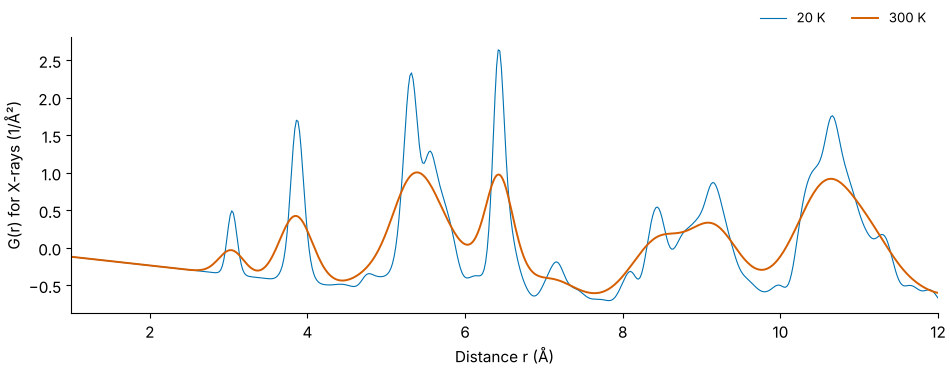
The reduced pair distribution function of S8 at 20 and 300 K, weighted for X-rays. The peaks' widths come from harmonic vibration alone, with no instrument's blur.

#### Kinetic energies and isotopes

An atom's kinetic energy K is half of its share of every mode's energy, and its mean force constant is its mass times its mean square angular frequency. K exceeds the classical 3kT/2 by an amount that, when hot, goes as the force constant over the mass, so among one element's sites the stiffest draws the heavy isotopes most. Modes too soft to count elsewhere are given their classical energy here. For a nominal isotope one unit heavier than the element's mean mass m, whether or not it has one, ln β = (K/kT − 3/2)/(m + 1), to first order in the mass. For the first site below at 300 K that is (38.942/25.852 − 1.5)/(200.59 + 1) = 0.03×10⁻³. Between two phases at equilibrium the difference of their 1000 ln β is the vibrational part of the fractionation, per thousand. In the heaviest elements the nucleus's size matters more.

| Element | Atoms | Nearest neighbour (Å) | K at 20 K (meV) | K at 300 K | K at 600 K | Force constant (N/m) | 1000 ln β at 300 K | At 600 K |
| --- | --- | --- | --- | --- | --- | --- | --- | --- |
| Hg | 1 | 3.011 | 4.599 | 38.942 | 77.638 | 26 | 0.03 | 0.01 |
| Hg | 1 | 3.023 | 4.102 | 38.897 | 77.616 | 19 | 0.02 | 0.01 |
| Hg | 1 | 3.011 | 4.346 | 38.919 | 77.627 | 22 | 0.03 | 0.01 |
| Hg | 1 | 3.023 | 4.407 | 38.925 | 77.630 | 23 | 0.03 | 0.01 |
| Hg | 1 | 3.035 | 4.485 | 38.931 | 77.633 | 24 | 0.03 | 0.01 |
| Hg | 1 | 3.026 | 4.548 | 38.937 | 77.636 | 25 | 0.03 | 0.01 |
| Hg | 1 | 3.026 | 4.560 | 38.938 | 77.636 | 26 | 0.03 | 0.01 |
| Hg | 1 | 3.044 | 4.488 | 38.931 | 77.633 | 24 | 0.03 | 0.01 |
| Fr | 1 | 5.131 | 4.315 | 38.920 | 77.627 | 25 | 0.02 | 0.01 |
| Fr | 1 | 5.251 | 4.784 | 38.963 | 77.648 | 33 | 0.03 | 0.01 |
| Fr | 1 | 5.318 | 4.558 | 38.942 | 77.638 | 29 | 0.03 | 0.01 |
| Fr | 1 | 5.322 | 4.352 | 38.923 | 77.629 | 26 | 0.03 | 0.01 |
| Fr | 1 | 5.322 | 4.246 | 38.913 | 77.623 | 24 | 0.02 | 0.01 |
| Fr | 1 | 5.322 | 4.634 | 38.949 | 77.641 | 30 | 0.03 | 0.01 |
| Fr | 1 | 5.322 | 4.128 | 38.903 | 77.619 | 22 | 0.02 | 0.01 |
| Fr | 1 | 5.322 | 4.410 | 38.929 | 77.631 | 27 | 0.03 | 0.01 |
| Fr | 1 | 5.322 | 4.441 | 38.932 | 77.633 | 27 | 0.03 | 0.01 |
| Fr | 1 | 5.322 | 4.349 | 38.925 | 77.630 | 26 | 0.03 | 0.01 |
| Fr | 1 | 5.262 | 4.596 | 38.948 | 77.641 | 30 | 0.03 | 0.01 |
| Fr | 1 | 5.322 | 4.685 | 38.955 | 77.645 | 31 | 0.03 | 0.01 |
| Fr | 1 | 5.294 | 4.601 | 38.952 | 77.643 | 31 | 0.03 | 0.01 |
| Fr | 1 | 5.152 | 4.362 | 38.932 | 77.633 | 27 | 0.03 | 0.01 |
| Fr | 1 | 3.809 | 4.043 | 38.891 | 77.612 | 20 | 0.02 | 0.00 |
| Fr | 1 | 3.757 | 3.752 | 38.866 | 77.600 | 16 | 0.02 | 0.00 |
| Fr | 1 | 3.874 | 3.549 | 38.851 | 77.592 | 13 | 0.01 | 0.00 |
| Fr | 1 | 3.801 | 4.124 | 38.899 | 77.616 | 21 | 0.02 | 0.01 |
| Fr | 1 | 5.322 | 5.129 | 38.999 | 77.667 | 39 | 0.04 | 0.01 |
| Fr | 1 | 5.149 | 4.649 | 38.951 | 77.643 | 31 | 0.03 | 0.01 |
| Fr | 1 | 5.322 | 4.394 | 38.928 | 77.631 | 27 | 0.03 | 0.01 |
| Fr | 1 | 5.252 | 3.713 | 38.869 | 77.601 | 16 | 0.02 | 0.00 |
| Fr | 1 | 5.322 | 4.404 | 38.932 | 77.633 | 27 | 0.03 | 0.01 |
| Fr | 1 | 5.322 | 4.402 | 38.929 | 77.632 | 27 | 0.03 | 0.01 |
| Fr | 1 | 5.322 | 4.489 | 38.937 | 77.635 | 28 | 0.03 | 0.01 |
| Fr | 1 | 5.322 | 4.145 | 38.906 | 77.620 | 23 | 0.02 | 0.01 |
| Fr | 1 | 5.322 | 4.554 | 38.941 | 77.638 | 29 | 0.03 | 0.01 |
| Fr | 1 | 5.322 | 4.242 | 38.913 | 77.623 | 24 | 0.02 | 0.01 |
| Fr | 1 | 5.322 | 4.268 | 38.915 | 77.624 | 24 | 0.02 | 0.01 |
| Fr | 1 | 5.322 | 4.346 | 38.922 | 77.628 | 26 | 0.02 | 0.01 |
| Fr | 1 | 5.322 | 4.424 | 38.934 | 77.634 | 28 | 0.03 | 0.01 |
| Fr | 1 | 5.322 | 4.191 | 38.912 | 77.623 | 24 | 0.02 | 0.01 |
| Fr | 1 | 5.322 | 4.409 | 38.933 | 77.634 | 27 | 0.03 | 0.01 |
| Fr | 1 | 5.322 | 4.776 | 38.967 | 77.651 | 33 | 0.03 | 0.01 |
| Fr | 1 | 3.787 | 4.266 | 38.911 | 77.622 | 24 | 0.02 | 0.01 |
| Fr | 1 | 3.850 | 4.338 | 38.916 | 77.625 | 24 | 0.02 | 0.01 |
| Fr | 1 | 3.830 | 4.324 | 38.916 | 77.625 | 24 | 0.02 | 0.01 |
| Fr | 1 | 3.872 | 4.295 | 38.914 | 77.624 | 24 | 0.02 | 0.01 |
| Fr | 1 | 5.131 | 3.589 | 38.855 | 77.595 | 14 | 0.01 | 0.00 |
| Fr | 1 | 3.690 | 3.875 | 38.877 | 77.605 | 17 | 0.02 | 0.00 |

### Limits

As a test, six supercells were drawn from the harmonic phonons' own distribution of displacements, with zero-point motion. This is the rms force that the harmonic constants miss in them, as a share of the whole, at the first of 100, 300 and 600 K where it passes 40%. A large share need not shift an element's mean frequency much.

| T (K) | All atoms of S8 | Hg | Fr |
| --- | --- | --- | --- |
| 100 | 49% | 32% | 53% |

The motion is harmonic, so the peaks are symmetric. These values have no error bar of their own. For these phonons DFT's structure of S8 was relaxed afresh in PET-MAD, which changed it by 9.9% in volume and up to 1.13 Å in an atom's place. The phonons are those of the result, which can differ from the search's structure too. With the force constants interpolated between the supercell's own wave vectors, S8 has imaginary modes down to 0.48i THz, which are left out of any sum that meets them. At q = (1/2, 1/2, 0) in the conventional cell's reciprocal axes, interpolation gives 0.48i THz, and a supercell that holds that wave vector gives 0.47 THz. So that mode is an artefact of the interpolation. False softness tends to overstate the atoms' thermal motion, and makes other values that hang on the lowest modes less sure. In S8 49% of the rms force at 100 K isn't harmonic, so its values at that temperature and above are rough. No neutron scattering length is tabulated for Fr in pymatgen, so no G(r) is given for neutrons.
